# Simulated properties of Na2Li2TiSiF12, polymorph S51

The nominal charges in Na2Li2TiSiF12 are Na +1, Li +1, Ti +4, Si +4 and F -1. A structure search gave the polymorphs and their orderings their names. “The learned potential” is the interatomic potential of that search. These logs supplement a report on the compound, whose other calculations supply the inputs that aren't derived here.

S51, an ordered state, as relaxed in r²SCAN+rVV10 with no U, in fractional coordinates:
P2; a 4.709, b 8.577, c 9.924, α 90.0, β 90.3, γ 90.0
Na 2e 0.497 0.884 0.260
Na 1c 0.500 0.426 0.000
Na 1d 0.500 0.399 0.500
Li 2e 0.004 0.570 0.246
Li 1c 0.500 0.065 0.000
Li 1b 0.000 0.061 0.500
Ti 2e 0.000 0.226 0.239
Si 1a 0.000 0.752 0.000
Si 1b 0.000 0.726 0.500
F 2e 0.748 0.084 0.163
F 2e 0.785 0.394 0.174
F 2e 0.803 0.743 0.142
F 2e 0.242 0.220 0.091
F 2e 0.794 0.610 0.927
F 2e 0.782 0.889 0.935
F 2e 0.784 0.076 0.672
F 2e 0.775 0.388 0.688
F 2e 0.793 0.721 0.639
F 2e 0.214 0.221 0.601
F 2e 0.796 0.589 0.424
F 2e 0.796 0.870 0.434
Na has 6 F at 2.20–2.33 Å; Li has 6 F at 1.96–2.11 Å; Ti has 6 F at 1.86–1.88 Å; Si has 6 F at 1.69–1.71 Å.
By those neighbours, no two Na share an anion; no two Li share an anion; no two Ti share an anion; no two Si share an anion. All the bonds between cations and anions together form a three-dimensional network.

A calculation below may use another cell or other axes, or relax the structure again.

## Thermal expansion and heat capacity of polymorph S51

The phonons here are calculated in the learned interatomic potential that was used for the structure search.

A harmonic crystal doesn't expand. A real one does because its frequencies change with strain, so that straining it can lower the phonons' free energy at the cost of some elastic energy. Two routes are taken. The first expands to first order about the static structure, which gives every direction. The second finds the least of the free energy over several volumes, which also gives the bulk modulus against temperature, but it keeps the static shape of the cell at each volume. Neither includes the change of frequency that the phonons' own amplitudes bring.

### Polymorph S51

The structure (P2, 36 atoms) was taken from DFT and relaxed again in the learned potential, since phonons need a structure at rest in the forces that are used. Its volume went from 11.132 to 11.256 Å³ per atom, a change of 1.1%, and the furthest that an atom moved within the cell was 0.029 Å. The conventional cell is then a = 4.737, b = 8.603 and c = 9.945 Å, with α = 90.0°, β = 90.3° and γ = 90.0°.

The force constants come from moving each of the 36 atoms of the primitive cell by ±0.02 Å along three axes, in a supercell of 504 atoms whose shortest repeat is 19.3 Å. On a mesh of 12×6×6 wave vectors, which avoids Γ, the frequencies reach 25.03 THz and average 10.09 THz. As interpolated, the lowest is imaginary, at 0.67i THz, and the 0.04% of the modes that are imaginary or under 0.1 THz are left out of every sum.

The softest interpolated modes were calculated again in supercells that hold their wave vectors, which are given in the conventional cell's reciprocal axes.

| q | Atoms in the supercell | Lowest mode as interpolated (THz) | Calculated directly (THz) |
| --- | --- | --- | --- |
| (1/2, 0, 0) | 72 | 0.96i | 1.98 |

The mesh's modes are spread as follows, per atom of the crystal. Each mode is divided among the elements by their shares of its kinetic energy.

| Frequency (THz) | All | Li | F | Na | Si | Ti |
| --- | --- | --- | --- | --- | --- | --- |
| 0.00 to 0.83 | 0.0041 | 0.0002 | 0.0027 | 0.0004 | 0.0003 | 0.0005 |
| 0.83 to 1.67 | 0.0260 | 0.0009 | 0.0172 | 0.0025 | 0.0020 | 0.0033 |
| 1.67 to 2.50 | 0.1076 | 0.0034 | 0.0752 | 0.0095 | 0.0080 | 0.0115 |
| 2.50 to 3.34 | 0.1748 | 0.0043 | 0.1278 | 0.0178 | 0.0089 | 0.0160 |
| 3.34 to 4.17 | 0.2494 | 0.0035 | 0.1933 | 0.0287 | 0.0075 | 0.0163 |
| 4.17 to 5.01 | 0.1215 | 0.0024 | 0.0933 | 0.0172 | 0.0030 | 0.0056 |
| 5.01 to 5.84 | 0.1838 | 0.0085 | 0.0934 | 0.0778 | 0.0016 | 0.0025 |
| 5.84 to 6.68 | 0.1843 | 0.0163 | 0.0857 | 0.0775 | 0.0019 | 0.0030 |
| 6.68 to 7.51 | 0.1445 | 0.0229 | 0.0610 | 0.0537 | 0.0012 | 0.0057 |
| 7.51 to 8.34 | 0.1731 | 0.0431 | 0.0986 | 0.0235 | 0.0010 | 0.0069 |
| 8.34 to 9.18 | 0.2472 | 0.0291 | 0.2000 | 0.0109 | 0.0009 | 0.0062 |
| 9.18 to 10.01 | 0.0770 | 0.0175 | 0.0515 | 0.0029 | 0.0005 | 0.0046 |
| 10.01 to 10.85 | 0.1254 | 0.0425 | 0.0727 | 0.0030 | 0.0014 | 0.0058 |
| 10.85 to 11.68 | 0.1087 | 0.0431 | 0.0573 | 0.0026 | 0.0012 | 0.0045 |
| 11.68 to 12.52 | 0.1201 | 0.0347 | 0.0826 | 0.0011 | 0.0009 | 0.0008 |
| 12.52 to 13.35 | 0.1085 | 0.0258 | 0.0807 | 0.0006 | 0.0011 | 0.0003 |
| 13.35 to 14.18 | 0.0237 | 0.0035 | 0.0178 | 0.0001 | 0.0021 | 0.0001 |
| 14.18 to 15.02 | 0.1821 | 0.0065 | 0.1611 | 0.0010 | 0.0121 | 0.0013 |
| 15.02 to 15.85 | 0.1112 | 0.0076 | 0.0986 | 0.0005 | 0.0037 | 0.0009 |
| 15.85 to 16.69 | 0.0814 | 0.0037 | 0.0703 | 0.0006 | 0.0059 | 0.0010 |
| 16.69 to 17.52 | 0.0333 | 0.0019 | 0.0183 | 0.0001 | 0.0001 | 0.0130 |
| 17.52 to 18.36 | 0.0435 | 0.0026 | 0.0229 | 0.0002 | 0.0002 | 0.0176 |
| 18.36 to 19.19 | 0.1020 | 0.0035 | 0.0773 | 0.0004 | 0.0010 | 0.0199 |
| 19.19 to 20.03 | 0.0368 | 0.0017 | 0.0199 | 0.0002 | 0.0015 | 0.0136 |
| 20.03 to 20.86 | 0.0622 | 0.0007 | 0.0580 | 0.0002 | 0.0004 | 0.0029 |
| 21.69 to 22.53 | 0.0356 | 0.0006 | 0.0137 | 0.0000 | 0.0209 | 0.0003 |
| 22.53 to 23.36 | 0.0575 | 0.0011 | 0.0214 | 0.0001 | 0.0342 | 0.0007 |
| 23.36 to 24.20 | 0.0426 | 0.0009 | 0.0155 | 0.0001 | 0.0251 | 0.0010 |
| 24.20 to 25.03 | 0.0310 | 0.0008 | 0.0111 | 0.0001 | 0.0183 | 0.0007 |

#### Heat capacity and entropy

With x = hν/kT, a mode adds k·x²eˣ/(eˣ − 1)² to the heat capacity, k[x/(eˣ − 1) − ln(1 − e⁻ˣ)] to the entropy, and hν/2 + kT ln(1 − e⁻ˣ) to the free energy. These are averaged over the mesh, and given per atom. The mean square frequency is 136.54 THz², which corresponds to a Debye temperature of (h/k)·√(5⟨ν²⟩/3) = 724 K.

| T (K) | Free energy (meV) | Energy (meV) | Entropy (k) | Cv (k) | Cv (J/(g K)) |
| --- | --- | --- | --- | --- | --- |
| 0 | 62.59 | 62.59 | 0.0000 | 0.0000 | 0.0000 |
| 30 | 62.56 | 62.68 | 0.0470 | 0.1321 | 0.0544 |
| 40 | 62.50 | 62.85 | 0.1009 | 0.2513 | 0.1034 |
| 50 | 62.38 | 63.12 | 0.1709 | 0.3825 | 0.1574 |
| 75 | 61.79 | 64.31 | 0.3894 | 0.7162 | 0.2946 |
| 100 | 60.68 | 66.19 | 0.6387 | 1.0262 | 0.4222 |
| 125 | 59.03 | 68.70 | 0.8978 | 1.2999 | 0.5347 |
| 150 | 56.82 | 71.76 | 1.1562 | 1.5360 | 0.6319 |
| 200 | 50.75 | 79.23 | 1.6520 | 1.9074 | 0.7847 |
| 250 | 42.64 | 88.04 | 2.1076 | 2.1712 | 0.8932 |
| 300 | 32.65 | 97.83 | 2.5210 | 2.3585 | 0.9703 |
| 350 | 20.97 | 108.29 | 2.8952 | 2.4932 | 1.0257 |
| 400 | 7.75 | 119.26 | 3.2349 | 2.5917 | 1.0662 |
| 450 | −6.86 | 130.59 | 3.5446 | 2.6653 | 1.0965 |
| 500 | −22.75 | 142.20 | 3.8285 | 2.7213 | 1.1195 |
| 600 | −57.97 | 166.01 | 4.3320 | 2.7990 | 1.1515 |
| 700 | −97.22 | 190.36 | 4.7675 | 2.8486 | 1.1719 |
| 800 | −139.99 | 215.06 | 5.1502 | 2.8821 | 1.1857 |
| 900 | −185.86 | 240.00 | 5.4911 | 2.9056 | 1.1953 |
| 1000 | −234.53 | 265.12 | 5.7982 | 2.9228 | 1.2024 |

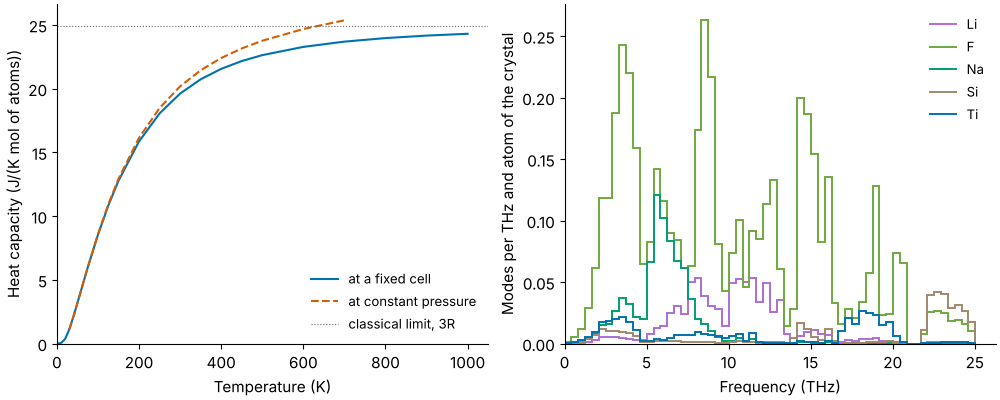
The lattice's heat capacity in S51 (left), and the density of the phonons from which it comes, divided among the elements by their shares of each mode's kinetic energy (right). The curve at constant pressure ends before the strain from warming passes 1.7% in the mean or 3% in one direction.

#### Stiffness

The cell was strained by ±0.6% in each of the six Voigt directions, with shears as engineering strains, and its atoms were relaxed each time. x, y and z are the Cartesian axes in which the conventional cell's unit vectors are a = (1.000, 0.000, 0.000), b = (0.000, 1.000, 0.000), c = (−0.005, 0.000, 1.000). Stresses are in GPa, and positive in tension.

| Strain | xx | yy | zz | yz | xz | xy | Energy (meV/atom) | Largest shift (Å) |
| --- | --- | --- | --- | --- | --- | --- | --- | --- |
| +xx | 0.406 | 0.160 | 0.176 | 0.000 | 0.001 | 0.000 | 0.090 | 0.007 |
| −xx | −0.421 | −0.170 | −0.185 | 0.000 | 0.000 | 0.000 | 0.092 | 0.007 |
| +yy | 0.160 | 0.510 | 0.191 | 0.000 | −0.041 | 0.000 | 0.112 | 0.009 |
| −yy | −0.171 | −0.535 | −0.199 | 0.000 | 0.045 | 0.000 | 0.115 | 0.008 |
| +zz | 0.175 | 0.191 | 0.531 | 0.000 | 0.039 | 0.000 | 0.116 | 0.007 |
| −zz | −0.186 | −0.200 | −0.555 | 0.000 | −0.044 | 0.000 | 0.120 | 0.007 |
| +yz | −0.001 | −0.001 | −0.001 | 0.174 | 0.000 | −0.044 | 0.040 | 0.005 |
| −yz | −0.001 | −0.001 | −0.001 | −0.174 | 0.000 | 0.044 | 0.040 | 0.005 |
| +xz | −0.003 | −0.044 | 0.038 | 0.000 | 0.158 | 0.000 | 0.037 | 0.007 |
| −xz | −0.004 | 0.042 | −0.044 | 0.000 | −0.163 | 0.000 | 0.038 | 0.007 |
| +xy | −0.004 | −0.004 | −0.001 | −0.044 | 0.002 | 0.144 | 0.034 | 0.008 |
| −xy | −0.004 | −0.004 | −0.001 | 0.044 | 0.002 | −0.144 | 0.034 | 0.008 |

Each column of the stiffness is the difference between two such stresses over 0.012. So C₁₁ = (0.406 − (−0.421))/0.012 = 68.9 GPa. Making the matrix symmetric and giving it the relaxed structure's symmetry changes no entry by more than 0.1 GPa.

| C (GPa) | xx | yy | zz | yz | xz | xy |
| --- | --- | --- | --- | --- | --- | --- |
| xx | 68.9 | 27.5 | 30.1 | 0.0 | 0.1 | 0.0 |
| yy | 27.5 | 87.1 | 32.5 | 0.0 | −7.2 | 0.0 |
| zz | 30.1 | 32.5 | 90.5 | 0.0 | 6.9 | 0.0 |
| yz | 0.0 | 0.0 | 0.0 | 29.0 | 0.0 | −7.3 |
| xz | 0.1 | −7.2 | 6.9 | 0.0 | 26.8 | 0.0 |
| xy | 0.0 | 0.0 | 0.0 | −7.3 | 0.0 | 24.0 |

Its least eigenvalue is 18.7 GPa, so it resists every strain. Its inverse is the compliance S, and one over the sum of S's upper left nine entries is the static bulk modulus under even pressure, 46.5 GPa.

#### Grüneisen parameters

The force constants were calculated again in each of the twelve strained cells. A mode with eigenvector e and angular frequency ω then has γᵢ = −⟨e|∂D/∂εᵢ|e⟩/(2ω²) = −∂ln ω/∂εᵢ, where D is the dynamical matrix, and its volume parameter is the mean of γ along x, y and z. The optical modes at Γ are these. Each tensor is given the relaxed structure's symmetry, since a supercell can have less. Modes within 0.005 THz share their mean. No separate long-range electric term is added to the phonons, so the splitting of longitudinal from transverse optical modes is missing at Γ and rough near it.

| Mode | THz | Mostly | γ xx | γ yy | γ zz | γ volume |
| --- | --- | --- | --- | --- | --- | --- |
| 4 | 1.93 | F 77% | 1.02 | 0.94 | 0.23 | 0.73 |
| 5 | 2.22 | F 83% | 0.55 | 1.68 | −0.08 | 0.72 |
| 6 | 2.32 | F 80% | 0.89 | 0.79 | 1.60 | 1.09 |
| 7 | 2.80 | F 77% | 1.30 | 1.39 | 0.53 | 1.07 |
| 8 | 2.90 | F 82% | 0.53 | 1.27 | 0.68 | 0.83 |
| 9 | 2.90 | F 67% | 0.53 | 1.27 | 0.68 | 0.83 |
| 10 | 3.06 | F 66% | 0.59 | 1.61 | 1.91 | 1.37 |
| 11 | 3.20 | F 69% | 0.63 | 0.93 | 1.14 | 0.90 |
| 12 | 3.25 | F 85% | 0.65 | 1.25 | 0.77 | 0.89 |
| 13 | 3.53 | F 89% | 0.78 | 0.78 | 1.34 | 0.97 |
| 14 | 3.56 | F 86% | 1.48 | 1.48 | 1.32 | 1.43 |
| 15 | 3.60 | F 71% | −0.25 | 1.72 | 1.31 | 0.93 |
| 16 | 3.66 | F 66% | 0.94 | 2.39 | 1.27 | 1.53 |
| 17 | 3.89 | F 76% | 1.53 | 2.01 | 2.78 | 2.11 |
| 18 | 3.96 | F 82% | 1.45 | 2.12 | 2.24 | 1.94 |
| 19 | 4.10 | F 75% | 1.23 | 1.81 | 1.66 | 1.57 |
| 20 | 4.11 | F 81% | 1.23 | 1.81 | 1.66 | 1.57 |
| 21 | 4.16 | F 84% | 1.06 | 1.74 | 1.47 | 1.42 |
| 22 | 4.40 | F 75% | 1.67 | 1.78 | 3.64 | 2.36 |
| 23 | 4.47 | F 84% | 1.56 | 1.76 | 1.67 | 1.66 |
| 24 | 4.66 | F 67% | 1.16 | 1.96 | 1.73 | 1.61 |
| 25 | 5.04 | Na 56% | 2.37 | 1.89 | 2.47 | 2.24 |
| 26 | 5.06 | F 70% | 1.54 | 1.13 | 1.58 | 1.42 |
| 27 | 5.47 | Na 54% | 2.23 | 2.50 | 1.00 | 1.91 |
| 28 | 5.55 | Na 59% | 2.16 | 1.31 | 1.75 | 1.74 |
| 29 | 5.69 | F 50% | 1.93 | 2.35 | 1.61 | 1.96 |
| 30 | 5.78 | F 60% | 1.58 | 0.84 | 1.75 | 1.39 |
| 31 | 5.84 | Na 63% | 2.01 | 2.44 | 1.63 | 2.03 |
| 32 | 6.00 | Na 64% | 2.93 | 3.22 | 1.49 | 2.55 |
| 33 | 6.02 | F 40% | 2.84 | 1.62 | 3.17 | 2.54 |
| 34 | 6.20 | F 44% | 2.20 | 1.62 | 1.78 | 1.87 |
| 35 | 6.33 | F 68% | 1.73 | 1.80 | 1.21 | 1.58 |
| 36 | 6.35 | Na 48% | 2.36 | 2.37 | 2.37 | 2.36 |
| 37 | 6.40 | F 55% | 1.66 | 2.16 | 1.69 | 1.84 |
| 38 | 6.54 | F 42% | 2.29 | 1.56 | 3.04 | 2.30 |
| 39 | 6.83 | Na 49% | 2.14 | 2.59 | 1.86 | 2.20 |
| 40 | 6.98 | F 45% | 1.61 | 1.91 | 1.28 | 1.60 |
| 41 | 7.09 | Li 36% | 2.03 | 1.99 | 2.30 | 2.11 |
| 42 | 7.21 | F 74% | 2.03 | 1.73 | 1.33 | 1.70 |
| 43 | 7.33 | Na 49% | 2.40 | 1.23 | 3.15 | 2.26 |
| 44 | 7.60 | Li 42% | 0.63 | 1.98 | 2.09 | 1.57 |
| 45 | 7.61 | Na 49% | 2.29 | 3.04 | 3.08 | 2.80 |
| 46 | 7.88 | Li 53% | 0.91 | 2.60 | 2.45 | 1.99 |
| 47 | 7.96 | F 56% | 1.33 | 2.13 | 0.77 | 1.41 |
| 48 | 8.01 | F 72% | 0.85 | 1.66 | 1.31 | 1.27 |
| 49 | 8.27 | F 71% | 0.63 | 0.76 | 0.59 | 0.66 |
| 50 | 8.32 | F 67% | 0.73 | 0.99 | 1.13 | 0.95 |
| 51 | 8.39 | F 92% | 0.93 | 0.77 | 0.83 | 0.84 |
| 52 | 8.54 | F 89% | 0.44 | 0.97 | 0.98 | 0.80 |
| 53 | 8.59 | F 92% | 0.35 | 0.62 | 1.14 | 0.70 |
| 54 | 8.61 | F 92% | 0.76 | 0.88 | 0.74 | 0.79 |
| 55 | 8.82 | F 88% | 0.59 | 0.85 | 0.72 | 0.72 |
| 56 | 8.91 | F 87% | 0.56 | 1.22 | 1.50 | 1.09 |
| 57 | 8.94 | F 86% | 0.65 | 0.77 | 0.90 | 0.77 |
| 58 | 9.14 | F 69% | 0.45 | 1.70 | 1.16 | 1.10 |
| 59 | 9.15 | F 91% | 0.82 | 0.72 | 0.97 | 0.84 |
| 60 | 9.22 | F 60% | 0.07 | 1.41 | 1.66 | 1.05 |
| 61 | 9.48 | F 60% | 0.82 | 1.07 | 1.61 | 1.17 |
| 62 | 10.11 | F 66% | 1.23 | 0.93 | 2.70 | 1.62 |
| 63 | 10.33 | Li 64% | 0.75 | 2.17 | 3.35 | 2.09 |
| 64 | 10.57 | F 82% | 0.55 | 0.80 | 0.63 | 0.66 |
| 65 | 10.84 | F 61% | 0.87 | 1.53 | 1.82 | 1.41 |
| 66 | 10.87 | F 48% | 0.72 | 2.40 | 1.54 | 1.55 |
| 67 | 10.90 | Li 64% | 1.17 | 1.32 | 2.71 | 1.73 |
| 68 | 11.21 | F 60% | 0.69 | 1.55 | 1.21 | 1.15 |
| 69 | 11.53 | F 51% | 0.60 | 1.32 | 1.07 | 1.00 |
| 70 | 11.59 | F 60% | 0.59 | 0.78 | 1.09 | 0.82 |
| 71 | 11.89 | F 88% | 0.33 | 0.85 | 0.44 | 0.54 |
| 72 | 12.31 | F 94% | 0.32 | 0.66 | 0.78 | 0.59 |
| 73 | 12.35 | F 70% | 0.48 | 1.42 | 0.87 | 0.92 |
| 74 | 12.54 | F 57% | 0.68 | 0.93 | 1.57 | 1.06 |
| 75 | 12.63 | F 84% | 0.39 | 0.71 | 0.75 | 0.62 |
| 76 | 12.95 | F 85% | 0.49 | 1.15 | 1.38 | 1.01 |
| 77 | 12.95 | F 49% | 0.49 | 1.15 | 1.38 | 1.01 |
| 78 | 13.51 | F 71% | 0.61 | 1.40 | 1.39 | 1.13 |
| 79 | 14.08 | F 80% | −0.09 | 0.38 | 0.45 | 0.25 |
| 80 | 14.16 | F 79% | 0.01 | 0.59 | 0.54 | 0.38 |
| 81 | 14.31 | F 85% | 0.47 | 0.44 | 0.51 | 0.47 |
| 82 | 14.47 | F 91% | 0.47 | 0.69 | 0.40 | 0.52 |
| 83 | 14.53 | F 91% | 0.34 | 0.63 | 0.49 | 0.49 |
| 84 | 14.76 | F 92% | 0.56 | 0.41 | 0.69 | 0.55 |
| 85 | 14.87 | F 89% | 0.47 | 0.43 | 0.84 | 0.58 |
| 86 | 14.90 | F 84% | 0.42 | 0.31 | 0.49 | 0.41 |
| 87 | 15.04 | F 91% | 0.31 | 0.55 | 0.42 | 0.43 |
| 88 | 15.23 | F 93% | 0.37 | 0.57 | 0.64 | 0.52 |
| 89 | 15.58 | F 84% | 0.60 | 0.71 | 0.76 | 0.69 |
| 90 | 15.78 | F 82% | 0.50 | 0.60 | 0.24 | 0.45 |
| 91 | 16.10 | F 89% | 0.54 | 0.46 | 0.52 | 0.51 |
| 92 | 16.11 | F 88% | 0.54 | 0.46 | 0.52 | 0.51 |
| 93 | 16.81 | F 56% | 0.24 | 0.67 | 0.59 | 0.50 |
| 94 | 16.97 | F 54% | 0.27 | 0.29 | 0.73 | 0.43 |
| 95 | 17.58 | F 54% | 0.38 | 0.75 | 0.20 | 0.44 |
| 96 | 18.68 | F 65% | 0.51 | 0.40 | 0.41 | 0.44 |
| 97 | 18.94 | F 96% | 0.47 | 0.43 | 0.47 | 0.46 |
| 98 | 18.99 | F 88% | 0.45 | 0.45 | 0.39 | 0.43 |
| 99 | 19.07 | F 50% | 0.52 | 0.48 | 0.41 | 0.47 |
| 100 | 20.27 | F 97% | 0.40 | 0.41 | 0.33 | 0.38 |
| 101 | 20.45 | F 84% | 0.39 | 0.32 | 0.36 | 0.36 |
| 102 | 20.66 | F 66% | 0.45 | 0.35 | 0.38 | 0.40 |
| 103 | 21.72 | Si 58% | 0.09 | 0.48 | 0.34 | 0.30 |
| 104 | 22.22 | Si 58% | 0.03 | 0.40 | 0.56 | 0.33 |
| 105 | 22.69 | Si 60% | 0.39 | 0.34 | 0.39 | 0.37 |
| 106 | 23.02 | Si 59% | 0.35 | 0.29 | 0.16 | 0.27 |
| 107 | 24.10 | Si 56% | 0.33 | 0.30 | 0.20 | 0.28 |
| 108 | 25.00 | Si 63% | 0.37 | 0.23 | 0.48 | 0.36 |

Over the whole mesh, with the branches numbered by frequency at each wave vector:

| Branch | Range (THz) | Mean γ | Its standard deviation | Heat capacity at 300 K (k) | Mostly |
| --- | --- | --- | --- | --- | --- |
| 1 | 0.67i to 2.16 | 3.21 | 6.46 | 0.954 | F 67% |
| 2 | 0.38 to 2.42 | 1.42 | 0.70 | 0.993 | F 67% |
| 3 | 0.64 to 2.56 | 1.15 | 0.47 | 0.991 | F 68% |
| 4 | 1.67 to 2.68 | 1.10 | 0.39 | 0.989 | F 70% |
| 5 | 1.96 to 2.71 | 1.12 | 0.41 | 0.988 | F 71% |
| 6 | 2.16 to 2.84 | 1.09 | 0.33 | 0.986 | F 72% |
| 7 | 2.29 to 2.98 | 1.31 | 0.33 | 0.984 | F 71% |
| 8 | 2.54 to 3.18 | 1.19 | 0.26 | 0.982 | F 72% |
| 9 | 2.78 to 3.26 | 1.08 | 0.30 | 0.980 | F 75% |
| 10 | 3.02 to 3.36 | 1.10 | 0.26 | 0.979 | F 76% |
| 11 | 3.13 to 3.45 | 1.15 | 0.21 | 0.978 | F 76% |
| 12 | 3.19 to 3.51 | 1.17 | 0.19 | 0.976 | F 76% |
| 13 | 3.25 to 3.64 | 1.24 | 0.19 | 0.975 | F 76% |
| 14 | 3.40 to 3.70 | 1.27 | 0.18 | 0.974 | F 77% |
| 15 | 3.50 to 3.79 | 1.29 | 0.15 | 0.972 | F 77% |
| 16 | 3.57 to 3.82 | 1.35 | 0.16 | 0.971 | F 78% |
| 17 | 3.62 to 3.90 | 1.42 | 0.16 | 0.970 | F 78% |
| 18 | 3.76 to 4.02 | 1.44 | 0.16 | 0.968 | F 79% |
| 19 | 3.85 to 4.09 | 1.50 | 0.18 | 0.967 | F 77% |
| 20 | 3.95 to 4.20 | 1.55 | 0.21 | 0.965 | F 78% |
| 21 | 4.08 to 4.33 | 1.54 | 0.24 | 0.963 | F 80% |
| 22 | 4.19 to 4.45 | 1.69 | 0.23 | 0.961 | F 79% |
| 23 | 4.28 to 4.60 | 1.69 | 0.22 | 0.959 | F 80% |
| 24 | 4.42 to 4.98 | 1.76 | 0.19 | 0.955 | F 80% |
| 25 | 4.76 to 5.17 | 1.42 | 0.19 | 0.949 | F 61% |
| 26 | 4.98 to 5.45 | 1.76 | 0.31 | 0.944 | F 51% |
| 27 | 5.18 to 5.60 | 1.73 | 0.35 | 0.941 | F 48% |
| 28 | 5.30 to 5.70 | 1.75 | 0.35 | 0.938 | F 51% |
| 29 | 5.38 to 5.76 | 1.81 | 0.28 | 0.936 | F 49% |
| 30 | 5.44 to 5.88 | 1.77 | 0.22 | 0.934 | F 50% |
| 31 | 5.61 to 5.97 | 1.75 | 0.26 | 0.932 | F 49% |
| 32 | 5.69 to 6.04 | 1.83 | 0.24 | 0.930 | F 52% |
| 33 | 5.77 to 6.10 | 1.91 | 0.22 | 0.928 | F 52% |
| 34 | 5.83 to 6.27 | 2.00 | 0.20 | 0.925 | F 51% |
| 35 | 6.04 to 6.36 | 2.30 | 0.26 | 0.921 | Na 46% |
| 36 | 6.20 to 6.51 | 2.31 | 0.26 | 0.919 | F 45% |
| 37 | 6.31 to 6.65 | 2.31 | 0.27 | 0.915 | F 45% |
| 38 | 6.45 to 6.73 | 2.34 | 0.28 | 0.911 | F 42% |
| 39 | 6.64 to 6.96 | 2.03 | 0.33 | 0.908 | F 47% |
| 40 | 6.74 to 7.04 | 2.09 | 0.34 | 0.904 | F 44% |
| 41 | 6.93 to 7.19 | 2.22 | 0.28 | 0.900 | F 41% |
| 42 | 7.14 to 7.35 | 2.15 | 0.22 | 0.895 | Na 43% |
| 43 | 7.25 to 7.54 | 2.10 | 0.23 | 0.891 | F 36% |
| 44 | 7.33 to 7.73 | 1.96 | 0.27 | 0.886 | Na 39% |
| 45 | 7.57 to 7.88 | 1.54 | 0.27 | 0.882 | F 41% |
| 46 | 7.77 to 8.01 | 1.58 | 0.33 | 0.876 | F 48% |
| 47 | 7.94 to 8.14 | 1.33 | 0.28 | 0.873 | F 60% |
| 48 | 8.03 to 8.23 | 1.10 | 0.16 | 0.869 | F 71% |
| 49 | 8.18 to 8.34 | 1.02 | 0.15 | 0.867 | F 74% |
| 50 | 8.28 to 8.41 | 0.98 | 0.14 | 0.864 | F 81% |
| 51 | 8.37 to 8.53 | 1.01 | 0.22 | 0.861 | F 79% |
| 52 | 8.43 to 8.62 | 1.12 | 0.30 | 0.859 | F 75% |
| 53 | 8.53 to 8.68 | 0.83 | 0.12 | 0.856 | F 82% |
| 54 | 8.63 to 8.78 | 0.81 | 0.13 | 0.853 | F 84% |
| 55 | 8.71 to 8.84 | 0.86 | 0.13 | 0.851 | F 85% |
| 56 | 8.77 to 8.95 | 0.89 | 0.10 | 0.848 | F 81% |
| 57 | 8.87 to 9.04 | 0.90 | 0.11 | 0.845 | F 83% |
| 58 | 9.00 to 9.19 | 0.93 | 0.09 | 0.841 | F 81% |
| 59 | 9.12 to 9.48 | 1.02 | 0.08 | 0.837 | F 71% |
| 60 | 9.23 to 9.67 | 1.15 | 0.07 | 0.829 | F 63% |
| 61 | 9.43 to 9.88 | 1.06 | 0.16 | 0.822 | F 67% |
| 62 | 10.07 to 10.31 | 1.51 | 0.31 | 0.805 | F 61% |
| 63 | 10.22 to 10.44 | 1.59 | 0.45 | 0.800 | F 51% |
| 64 | 10.41 to 10.68 | 1.20 | 0.31 | 0.792 | F 66% |
| 65 | 10.60 to 10.82 | 1.46 | 0.15 | 0.787 | F 56% |
| 66 | 10.71 to 10.97 | 1.47 | 0.14 | 0.783 | F 53% |
| 67 | 10.81 to 11.40 | 1.44 | 0.18 | 0.775 | Li 53% |
| 68 | 11.17 to 11.59 | 1.14 | 0.26 | 0.764 | F 60% |
| 69 | 11.40 to 11.72 | 1.00 | 0.10 | 0.759 | F 58% |
| 70 | 11.58 to 11.88 | 1.09 | 0.11 | 0.753 | F 49% |
| 71 | 11.86 to 12.07 | 0.55 | 0.11 | 0.744 | F 86% |
| 72 | 11.97 to 12.36 | 1.06 | 0.16 | 0.736 | F 57% |
| 73 | 12.12 to 12.45 | 1.01 | 0.18 | 0.730 | F 64% |
| 74 | 12.38 to 12.56 | 0.74 | 0.14 | 0.725 | F 83% |
| 75 | 12.53 to 12.84 | 0.74 | 0.13 | 0.720 | F 81% |
| 76 | 12.57 to 12.93 | 0.70 | 0.12 | 0.715 | F 85% |
| 77 | 12.87 to 13.36 | 1.10 | 0.09 | 0.704 | F 63% |
| 78 | 12.99 to 13.61 | 1.23 | 0.06 | 0.696 | F 62% |
| 79 | 14.06 to 14.45 | 0.42 | 0.07 | 0.660 | F 88% |
| 80 | 14.14 to 14.49 | 0.39 | 0.04 | 0.657 | F 86% |
| 81 | 14.26 to 14.62 | 0.45 | 0.05 | 0.652 | F 88% |
| 82 | 14.37 to 14.68 | 0.43 | 0.05 | 0.648 | F 88% |
| 83 | 14.51 to 14.77 | 0.45 | 0.06 | 0.645 | F 87% |
| 84 | 14.61 to 14.96 | 0.51 | 0.05 | 0.639 | F 90% |
| 85 | 14.78 to 15.08 | 0.49 | 0.04 | 0.633 | F 89% |
| 86 | 14.91 to 15.22 | 0.50 | 0.04 | 0.629 | F 89% |
| 87 | 15.02 to 15.46 | 0.51 | 0.03 | 0.623 | F 90% |
| 88 | 15.19 to 15.70 | 0.53 | 0.03 | 0.617 | F 89% |
| 89 | 15.39 to 15.78 | 0.57 | 0.06 | 0.610 | F 87% |
| 90 | 15.80 to 16.22 | 0.48 | 0.02 | 0.597 | F 85% |
| 91 | 15.96 to 16.26 | 0.49 | 0.02 | 0.591 | F 86% |
| 92 | 16.13 to 16.45 | 0.53 | 0.02 | 0.585 | F 87% |
| 93 | 16.79 to 17.63 | 0.46 | 0.03 | 0.552 | F 55% |
| 94 | 17.01 to 18.23 | 0.43 | 0.02 | 0.533 | F 53% |
| 95 | 17.58 to 18.74 | 0.44 | 0.02 | 0.512 | F 55% |
| 96 | 18.20 to 18.89 | 0.44 | 0.02 | 0.501 | F 66% |
| 97 | 18.63 to 19.07 | 0.44 | 0.01 | 0.494 | F 86% |
| 98 | 18.77 to 19.32 | 0.45 | 0.01 | 0.489 | F 82% |
| 99 | 18.93 to 19.90 | 0.43 | 0.02 | 0.479 | F 61% |
| 100 | 19.50 to 20.27 | 0.41 | 0.01 | 0.459 | F 57% |
| 101 | 20.22 to 20.52 | 0.39 | 0.01 | 0.444 | F 96% |
| 102 | 20.45 to 20.68 | 0.35 | 0.01 | 0.437 | F 97% |
| 103 | 21.73 to 22.77 | 0.29 | 0.02 | 0.383 | Si 59% |
| 104 | 22.15 to 22.86 | 0.34 | 0.03 | 0.373 | Si 59% |
| 105 | 22.74 to 23.90 | 0.31 | 0.04 | 0.358 | Si 59% |
| 106 | 22.96 to 24.20 | 0.30 | 0.04 | 0.346 | Si 59% |
| 107 | 23.35 to 24.71 | 0.33 | 0.04 | 0.332 | Si 60% |
| 108 | 23.78 to 25.03 | 0.35 | 0.02 | 0.317 | Si 59% |

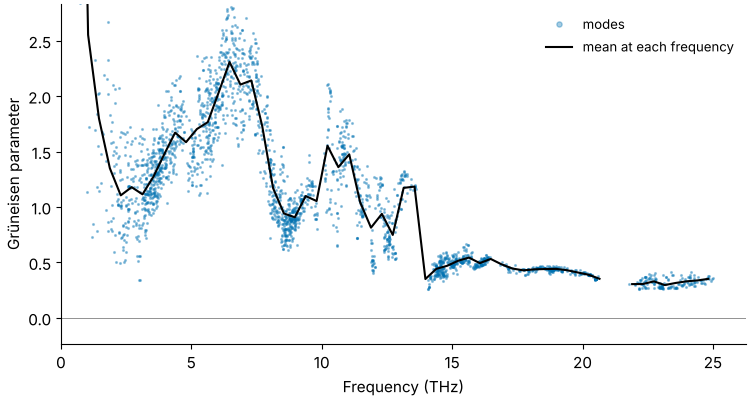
The volume Grüneisen parameters of 2,500 modes of S51 picked at random from the mesh, of which 8 lie outside the plot. A positive one softens as the crystal swells. Modes with a negative one hold 0.0% of the heat capacity at 300 K.

#### Expansion to first order

Warming at a fixed cell builds up a thermal pressure, positive in compression, whose slope with temperature is Σ c·γᵢ/V over the modes, where c is a mode's heat capacity. Letting the cell yield turns that into α = S·Σ c·γ/V. At 300 K, Cv = 2.3585 k per atom and V = 11.256 Å³ per atom, so Cv/V = 2.8929 MPa/K.

| Direction | γ, weighted by heat capacity | Thermal pressure's slope (MPa/K) | α (10⁻⁶/K) |
| --- | --- | --- | --- |
| xx | 1.090 | 3.154 | 24.04 |
| yy | 1.356 | 3.922 | 28.14 |
| zz | 1.309 | 3.787 | 24.05 |
| yz | 0.000 | 0.000 | 0.00 |
| xz | −0.047 | −0.135 | −3.82 |
| xy | 0.000 | 0.000 | 0.00 |

The first three add up to a volume coefficient of 76.2×10⁻⁶/K, and the shears are engineering strains. The tensor's principal values are 22.1, 26.0, 28.1×10⁻⁶/K. Zero-point motion alone swells the static cell by 1.63% in volume. The heat capacity at constant pressure adds T·V·α·C·α, which is 0.0679 k per atom at 300 K.

| T (K) | γ = αBV/Cv | α along a (10⁻⁶/K) | along b | along c | α volume | Volume over the static one (%) | Cp (J/(K mol of atoms)) |
| --- | --- | --- | --- | --- | --- | --- | --- |
| 30 | 1.692 | 3.40 | 2.19 | 0.32 | 5.90 | 1.636 | 1.099 |
| 40 | 1.545 | 5.06 | 3.89 | 1.30 | 10.24 | 1.644 | 2.091 |
| 50 | 1.515 | 6.90 | 5.77 | 2.62 | 15.28 | 1.657 | 3.184 |
| 75 | 1.504 | 11.50 | 10.44 | 6.48 | 28.41 | 1.712 | 5.974 |
| 100 | 1.474 | 15.10 | 14.51 | 10.29 | 39.89 | 1.797 | 8.583 |
| 125 | 1.431 | 17.64 | 17.84 | 13.57 | 49.03 | 1.909 | 10.904 |
| 150 | 1.386 | 19.44 | 20.48 | 16.24 | 56.15 | 2.041 | 12.923 |
| 200 | 1.313 | 21.75 | 24.22 | 20.06 | 66.01 | 2.348 | 16.140 |
| 250 | 1.261 | 23.14 | 26.59 | 22.48 | 72.19 | 2.695 | 18.474 |
| 300 | 1.226 | 24.04 | 28.14 | 24.06 | 76.22 | 3.067 | 20.175 |
| 350 | 1.201 | 24.65 | 29.19 | 25.14 | 78.96 | 3.455 | 21.437 |
| 400 | 1.184 | 25.07 | 29.94 | 25.90 | 80.90 | 3.855 | 22.398 |
| 450 | 1.171 | 25.39 | 30.48 | 26.45 | 82.30 | 4.263 | 23.150 |
| 500 | 1.162 | 25.62 | 30.88 | 26.86 | 83.35 | 4.677 | 23.755 |
| 600 | 1.149 | 25.94 | 31.43 | 27.42 | 84.78 | 5.519 | 24.674 |
| 700 | 1.141 | 26.14 | 31.77 | 27.77 | 85.67 | 6.371 | 25.356 |

Under 30 K the mesh is too coarse for the few modes that count. By 800 K the strain from warming has passed 1.7% in the mean or 3% in one direction, and a theory of first order gives no value.

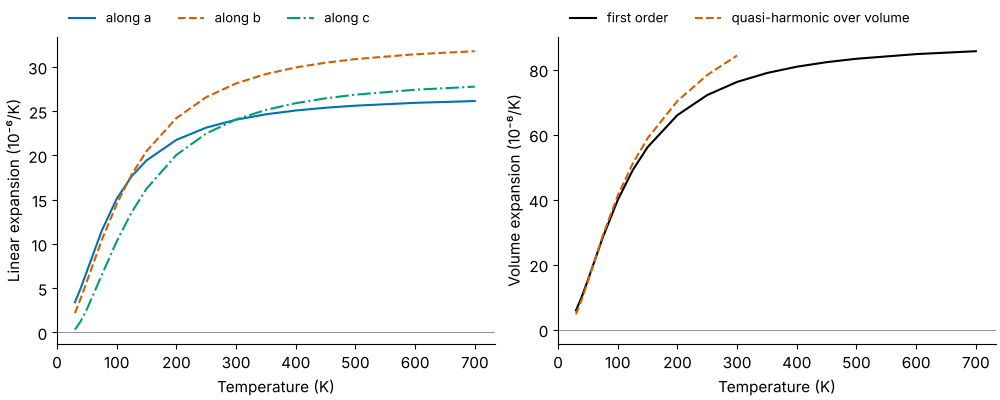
The coefficients of thermal expansion of S51, along the conventional cell's axes to first order (left) and of its volume (right). The first-order curves end before the strain from warming passes 1.7% in the mean or 3% in one direction. The quasi-harmonic curve ends where its least free energy leaves the volumes in the fit, or at 1,000 K.

#### The quasi-harmonic approximation over volume

At each of these volumes the cell's shape and the atoms were relaxed in the static potential, and the phonons were calculated again. Energies are in meV per atom, the static one being measured from the static minimum.

| Change (%) | Volume (Å³/atom) | Static energy | Static pressure (GPa) | Lowest mode (THz) | Mean (THz) | Phonons' free energy at 0 K | 300 K | 600 K | 900 K | In the fit |
| --- | --- | --- | --- | --- | --- | --- | --- | --- | --- | --- |
| −3.5 | 10.862 | 2.17 | 1.832 | 0.08 | 10.406 | 64.55 | 36.11 | −51.85 | −176.94 | yes |
| −2.0 | 11.031 | 0.68 | 0.996 | 0.23i | 10.263 | 63.66 | 34.52 | −54.68 | −181.07 | yes |
| −1.0 | 11.144 | 0.17 | 0.481 | 0.50i | 10.177 | 63.13 | 33.63 | −56.24 | −183.33 | yes |
| 0.0 | 11.256 | 0.00 | 0.000 | 0.67i | 10.090 | 62.59 | 32.65 | −57.97 | −185.86 | yes |
| 1.0 | 11.369 | 0.16 | −0.449 | 0.84i | 10.005 | 62.07 | 31.69 | −59.69 | −188.38 | yes |
| 2.0 | 11.481 | 0.63 | −0.870 | 0.97i | 9.923 | 61.56 | 30.71 | −61.44 | −190.94 | yes |
| 3.5 | 11.650 | 1.85 | −1.450 | 1.15i | 9.804 | 60.82 | 29.29 | −64.00 | −194.68 | yes |
| 5.0 | 11.819 | 3.66 | −1.972 | 1.31i | 9.689 | 60.11 | 27.80 | −66.73 | −198.68 | no |
| 7.0 | 12.044 | 6.87 | −2.580 | 1.49i | 9.544 | 59.21 | 25.82 | −70.37 | −204.04 | no |
| 9.5 | 12.326 | 11.97 | −3.201 | 1.70i | 9.387 | 58.24 | 23.57 | −74.48 | −210.04 | no |

Modes that are imaginary or under 0.1 THz are left out of the sums, and take their entropy with them. So the fit uses the longest run of volumes round the static one in which a real lowest mode keeps a third of its frequency, the share that is left out changes by under 0.05%, the cell relaxed, and the results lie on smooth curves.

The static energy is fitted by a third-order Birch–Murnaghan curve, which gives the calculated pressures within 0.01 GPa, and the phonons' free energy by a parabola, which misses it at 300 K by at most 0.075 meV per atom. Their sum F is least at the equilibrium volume. There B = V·∂²F/∂V², α = (∂s/∂V)/B with s the entropy, and Cp = Cv + T·V·B·α².

| T (K) | Volume (Å³/atom) | B (GPa) | α volume (10⁻⁶/K) | The same to first order | Cp (J/(K mol of atoms)) |
| --- | --- | --- | --- | --- | --- |
| 0 | 11.4405 | 44.6 | 0.0 | 0.0 | 0.000 |
| 50 | 11.4431 | 44.5 | 14.9 | 15.3 | 3.323 |
| 75 | 11.4494 | 44.3 | 29.0 | 28.4 | 6.177 |
| 100 | 11.4594 | 43.9 | 41.2 | 39.9 | 8.812 |
| 125 | 11.4726 | 43.5 | 51.1 | 49.0 | 11.140 |
| 150 | 11.4886 | 43.1 | 58.9 | 56.1 | 13.158 |
| 200 | 11.5260 | 42.1 | 70.4 | 66.0 | 16.364 |
| 250 | 11.5690 | 41.1 | 78.3 | 72.2 | 18.687 |
| 300 | 11.6162 | 40.1 | 84.4 | 76.2 | 20.384 |

By 350 K the least free energy has left the volumes in the fit, and no value is given.

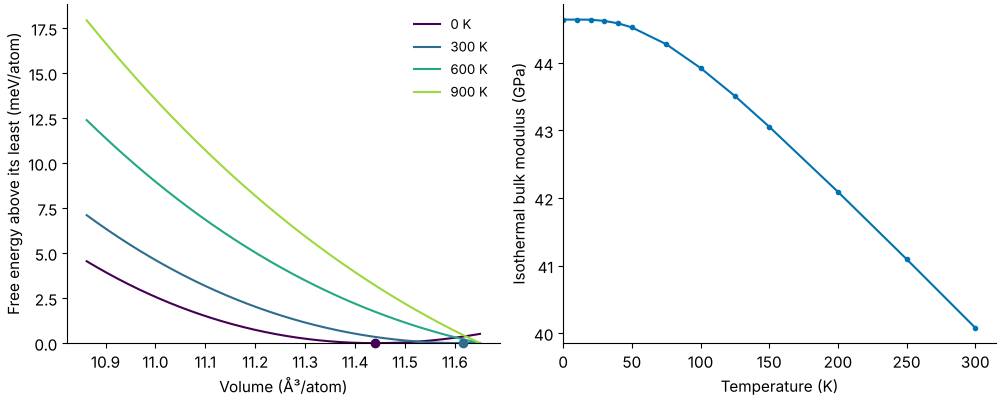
The fitted quasi-harmonic free energy of S51 against volume, each curve measured from its own lowest value, with a dot on each minimum that lies inside the range (left). The bulk modulus is the curvature at the minimum (right).

#### Error bars

The first-order calculation was repeated with a supercell of 216 atoms, a mesh of 8×4×4 and strains of ±1.0%. Its lowest mode is 0.49 THz. At 300 K the two runs give the following.

| Run | α along a (10⁻⁶/K) | along b | along c | α volume | γ = αBV/Cv | Static B (GPa) | Cp (J/(K mol of atoms)) | Entropy (J/(K mol of atoms)) |
| --- | --- | --- | --- | --- | --- | --- | --- | --- |
| Main | 24.04 | 28.14 | 24.06 | 76.22 | 1.23 | 46.52 | 20.17 | 20.96 |
| Repeated | 23.31 | 27.44 | 24.50 | 75.21 | 1.21 | 46.54 | 20.18 | 21.03 |

The fit over volume was repeated without an outer volume.

| Fit | B (GPa) | α volume (10⁻⁶/K) |
| --- | --- | --- |
| All volumes | 40.08 | 84.36 |
| Without the smallest | 37.37 | 94.58 |

| Value | Source | Arithmetic | Change |
| --- | --- | --- | --- |
| Volume expansion, first order (10⁻⁶/K) | supercell, mesh and strain | 75.21 − 76.22 | −1.01 |
| Volume expansion, first order (10⁻⁶/K) | the two theories | 84.36 − 76.22 | 8.14 |
| Volume expansion, quasi-harmonic over volume (10⁻⁶/K) | the two theories | 76.22 − 84.36 | −8.14 |
| Volume expansion, quasi-harmonic over volume (10⁻⁶/K) | the fit's range | 94.58 − 84.36 | 10.22 |
| Grüneisen parameter, αBV/Cv | supercell, mesh and strain | 1.21 − 1.23 | −0.02 |
| Grüneisen parameter, αBV/Cv | the two theories | 8.14 × 0.0161, which is BV/Cv in 10⁶ K | 0.13 |
| Cp (J/(K mol of atoms)) | supercell, mesh and strain | 20.18 − 20.17 | 0.01 |
| Cp (J/(K mol of atoms)) | the expansion's bar | 2 × 8.20/76.22 × 0.56, which is Cp − Cv | 0.12 |
| Vibrational entropy (J/(K mol of atoms)) | supercell, mesh and strain | 21.03 − 20.96 | 0.07 |
| Static bulk modulus (GPa) | supercell, mesh and strain | 46.54 − 46.52 | 0.02 |
| Bulk modulus, quasi-harmonic over volume (GPa) | the fit's range | 37.37 − 40.08 | −2.71 |

A value's bar is the root of the sum of the squares of its changes, and at least one in the last place that is printed.

### The polymorph's values

| At 300 K | Value | Error bar | The bar covers |
| --- | --- | --- | --- |
| Volume expansion, first order (10⁻⁶/K) | 76.2 | ±8.2 | supercell, mesh and strain; the two theories |
| Volume expansion, quasi-harmonic over volume (10⁻⁶/K) | 84.4 | ±13.1 | the two theories; the fit's range |
| Grüneisen parameter, αBV/Cv | 1.23 | ±0.13 | supercell, mesh and strain; the two theories |
| Cp (J/(K mol of atoms)) | 20.17 | ±0.12 | supercell, mesh and strain; the expansion's bar |
| Vibrational entropy (J/(K mol of atoms)) | 20.96 | ±0.07 | supercell, mesh and strain |
| Static bulk modulus (GPa) | 46.5 | ±0.1 | supercell, mesh and strain |
| Bulk modulus, quasi-harmonic over volume (GPa) | 40.1 | ±2.7 | the fit's range |
| Cp (J/(g K)) | 0.998 | ±0.006 | supercell, mesh and strain; the expansion's bar |
| Debye temperature of the hot limit, from the mean square frequency (K) | 724 | not calculated | nothing |

The linear expansion of S51 at 300 K, to first order and in 10⁻⁶/K, is:

| Run | Along a | Along b | Along c | Least principal value | Middle | Greatest |
| --- | --- | --- | --- | --- | --- | --- |
| Main | 24.0 | 28.1 | 24.1 | 22.1 | 26.0 | 28.1 |
| Repeated with other settings | 23.3 | 27.4 | 24.5 | 19.6 | 27.4 | 28.2 |

As a test, six supercells were drawn from the harmonic phonons' own distribution of displacements, with zero-point motion. This is the rms force that the harmonic constants miss in them, as a share of the whole, at the first of 100, 300 and 600 K where it passes 40%. A large share need not shift an element's mean frequency much.

| T (K) | All atoms of S51 | Li | F | Na | Si | Ti |
| --- | --- | --- | --- | --- | --- | --- |
| 300 | 26% | 48% | 27% | 34% | 20% | 22% |
| 600 | 41% | 68% | 41% | 54% | 24% | 32% |

No bar covers anharmonicity beyond the quasi-harmonic level or the functional's error. With the force constants interpolated between the supercell's own wave vectors, S51 has imaginary modes down to 0.96i THz, which are left out of any sum that meets them. At q = (1/2, 0, 0) in the conventional cell's reciprocal axes, interpolation gives 0.96i THz, and a supercell that holds that wave vector gives 1.98 THz. So that mode is an artefact of the interpolation. False softness tends to overstate the atoms' thermal motion, and makes other values that hang on the lowest modes less sure. In S51 41% of the rms force at 600 K isn't harmonic, so its values at that temperature and above are rough. For Li in S51 48% of the rms force isn't harmonic at 300 K, so that element's motion is rough from there. No separate long-range electric term is added to the phonons, so the splitting of longitudinal from transverse optical modes is missing at Γ and rough near it. Values above room temperature assume that the phase survives.

## Thermal conductivity of the lattice of polymorph S51

The phonons here are calculated in the learned interatomic potential that was used for the structure search.

Phonons carry heat in two ways. Each mode travels as a particle until it is scattered, which gives κ = Σ c·v·v·τ/V from its heat capacity c, group velocity v and lifetime τ. Where branches lie closer together than their widths, heat also passes between them like a wave. That second part, the coherence, comes from the terms of the Green–Kubo formula that join two different branches at one wave vector, each weighted by a Lorentzian of their difference in frequency with the sum of their widths. It is negligible in simple crystals, but its share grows with temperature, and it can dominate in large or soft cells. Both need the modes' widths, and so the cubic part of the energy.

### Polymorph S51

The structure (36 atoms in the primitive cell) is at rest in the potential, and its harmonic constants come from a supercell of 504 atoms.

#### How anharmonic it is

Six supercells were drawn at each temperature from the harmonic phonons' own distribution of displacements, with zero-point motion and without modes under 0.3 THz. The measure is the rms of the force that the harmonic constants miss, over the rms of the whole force. Perturbation theory is taken here to be rough where that passes 0.4.

| T (K) | All atoms | Li | F | Na | Si | Ti |
| --- | --- | --- | --- | --- | --- | --- |
| 100 | 0.194 | 0.303 | 0.200 | 0.266 | 0.173 | 0.177 |
| 300 | 0.259 | 0.481 | 0.265 | 0.343 | 0.195 | 0.218 |
| 600 | 0.415 | 0.685 | 0.415 | 0.540 | 0.243 | 0.320 |

#### Third-order force constants

Each atom of the primitive cell was moved by ±0.03 Å along each axis, together with each atom within 5.13 Å of it, in a supercell of 144 atoms. That took 67,680 supercells. From the force F on a third atom, Φ = −[F(+,+) − F(+,−) − F(−,+) + F(−,−)]/(4h²), where h is the step. The constants were kept for the 47,748 ordered sets of three atoms, the first in the primitive cell, that all lie within that range of one another. They should not depend on the order of the three, and averaging over the orders changed them by 0.43%. They should also sum to zero over any one atom, since moving the whole crystal costs nothing. The cut-off breaks that rule slightly, and restoring it changed them by 0.57%.

#### Widths

A mode decays into two others, or merges with one, at a rate given by the golden rule, and its width is that rate over 2π. The sum runs over a mesh of 128 wave vectors, of which 54 are distinct, with tetrahedra for the conservation of energy. Natural isotopes add a width that doesn't depend on temperature. Widths here are full widths in THz, and a lifetime is τ = 1/(2π × width). These are the optical modes at Γ. The rule fails for a mode that is wider than its frequency, and overstates the isotopes' width in a flat branch. No separate long-range electric term is added to the phonons, so the splitting of longitudinal from transverse optical modes is missing at Γ and rough near it.

| Mode | THz | Width at 100 K | 300 K | 600 K | From isotopes | Lifetime at 300 K (ps) |
| --- | --- | --- | --- | --- | --- | --- |
| 4 | 1.93 | 0.0238 | 0.0988 | 0.2056 | 0.0000 | 1.61 |
| 5 | 2.22 | 0.0258 | 0.1193 | 0.2512 | 0.0000 | 1.33 |
| 6 | 2.32 | 0.0262 | 0.1405 | 0.3022 | 0.0001 | 1.13 |
| 7 | 2.80 | 0.0272 | 0.1260 | 0.2675 | 0.0001 | 1.26 |
| 8 | 2.90 | 0.0197 | 0.0859 | 0.1810 | 0.0000 | 1.85 |
| 9 | 2.90 | 0.0213 | 0.0907 | 0.1908 | 0.0001 | 1.75 |
| 10 | 3.06 | 0.0279 | 0.1608 | 0.3517 | 0.0000 | 0.989 |
| 11 | 3.20 | 0.0232 | 0.1093 | 0.2332 | 0.0001 | 1.46 |
| 12 | 3.25 | 0.0313 | 0.1446 | 0.3068 | 0.0000 | 1.10 |
| 13 | 3.53 | 0.0248 | 0.1198 | 0.2565 | 0.0000 | 1.33 |
| 14 | 3.56 | 0.0312 | 0.1391 | 0.2949 | 0.0001 | 1.14 |
| 15 | 3.60 | 0.0312 | 0.1432 | 0.3043 | 0.0000 | 1.11 |
| 16 | 3.66 | 0.0386 | 0.1874 | 0.4029 | 0.0000 | 0.849 |
| 17 | 3.89 | 0.0753 | 0.3534 | 0.7558 | 0.0001 | 0.450 |
| 18 | 3.96 | 0.0534 | 0.3080 | 0.6771 | 0.0000 | 0.517 |
| 19 | 4.10 | 0.0383 | 0.1858 | 0.4005 | 0.0001 | 0.856 |
| 20 | 4.11 | 0.0449 | 0.2455 | 0.5367 | 0.0000 | 0.648 |
| 21 | 4.16 | 0.0422 | 0.1911 | 0.4056 | 0.0000 | 0.832 |
| 22 | 4.40 | 0.0737 | 0.2965 | 0.6210 | 0.0001 | 0.537 |
| 23 | 4.47 | 0.0617 | 0.2867 | 0.6136 | 0.0000 | 0.555 |
| 24 | 4.66 | 0.0542 | 0.2511 | 0.5397 | 0.0001 | 0.634 |
| 25 | 5.04 | 0.1084 | 0.4008 | 0.8288 | 0.0002 | 0.397 |
| 26 | 5.06 | 0.0539 | 0.2477 | 0.5299 | 0.0001 | 0.642 |
| 27 | 5.47 | 0.1094 | 0.3881 | 0.7995 | 0.0005 | 0.410 |
| 28 | 5.55 | 0.0854 | 0.2933 | 0.6009 | 0.0000 | 0.543 |
| 29 | 5.69 | 0.1065 | 0.3809 | 0.7842 | 0.0003 | 0.417 |
| 30 | 5.78 | 0.0648 | 0.2315 | 0.4782 | 0.0000 | 0.687 |
| 31 | 5.84 | 0.1229 | 0.4183 | 0.8548 | 0.0004 | 0.380 |
| 32 | 6.00 | 0.1668 | 0.5552 | 1.1345 | 0.0002 | 0.287 |
| 33 | 6.02 | 0.2138 | 0.7694 | 1.5848 | 0.0030 | 0.206 |
| 34 | 6.20 | 0.1166 | 0.4088 | 0.8430 | 0.0008 | 0.388 |
| 35 | 6.33 | 0.1157 | 0.3835 | 0.7835 | 0.0005 | 0.414 |
| 36 | 6.35 | 0.1189 | 0.4172 | 0.8610 | 0.0006 | 0.381 |
| 37 | 6.40 | 0.1022 | 0.3465 | 0.7118 | 0.0002 | 0.459 |
| 38 | 6.54 | 0.2648 | 0.9342 | 1.9207 | 0.0117 | 0.168 |
| 39 | 6.83 | 0.1617 | 0.5812 | 1.2016 | 0.0013 | 0.273 |
| 40 | 6.98 | 0.1712 | 0.6229 | 1.2916 | 0.0064 | 0.253 |
| 41 | 7.09 | 0.2487 | 0.8872 | 1.8287 | 0.0097 | 0.177 |
| 42 | 7.21 | 0.1800 | 0.5664 | 1.1530 | 0.0003 | 0.281 |
| 43 | 7.33 | 0.1609 | 0.5759 | 1.1933 | 0.0049 | 0.274 |
| 44 | 7.60 | 0.1958 | 0.8008 | 1.6854 | 0.0153 | 0.195 |
| 45 | 7.61 | 0.2478 | 0.8355 | 1.7190 | 0.0039 | 0.190 |
| 46 | 7.88 | 0.2879 | 1.2149 | 2.5607 | 0.0583 | 0.125 |
| 47 | 7.96 | 0.3153 | 0.9048 | 1.8160 | 0.0137 | 0.173 |
| 48 | 8.01 | 0.2059 | 0.6932 | 1.4243 | 0.0051 | 0.228 |
| 49 | 8.27 | 0.1212 | 0.3926 | 0.8078 | 0.0036 | 0.402 |
| 50 | 8.32 | 0.1436 | 0.5306 | 1.1094 | 0.0012 | 0.299 |
| 51 | 8.39 | 0.1042 | 0.3451 | 0.7122 | 0.0006 | 0.460 |
| 52 | 8.54 | 0.1177 | 0.4736 | 0.9968 | 0.0033 | 0.334 |
| 53 | 8.59 | 0.0931 | 0.3307 | 0.6876 | 0.0002 | 0.481 |
| 54 | 8.61 | 0.1078 | 0.3334 | 0.6801 | 0.0006 | 0.476 |
| 55 | 8.82 | 0.1385 | 0.4590 | 0.9453 | 0.0010 | 0.346 |
| 56 | 8.91 | 0.1668 | 0.6484 | 1.3535 | 0.0041 | 0.244 |
| 57 | 8.94 | 0.1936 | 0.5920 | 1.2057 | 0.0018 | 0.268 |
| 58 | 9.14 | 0.2221 | 0.8190 | 1.7020 | 0.0035 | 0.194 |
| 59 | 9.15 | 0.1427 | 0.4344 | 0.8830 | 0.0012 | 0.365 |
| 60 | 9.22 | 0.2318 | 0.7771 | 1.6018 | 0.0093 | 0.202 |
| 61 | 9.48 | 0.3378 | 0.9063 | 1.8084 | 0.0424 | 0.168 |
| 62 | 10.11 | 0.4090 | 1.0683 | 2.1172 | 0.0180 | 0.147 |
| 63 | 10.33 | 0.6658 | 1.7459 | 3.4602 | 0.3248 | 0.0769 |
| 64 | 10.57 | 0.1433 | 0.3622 | 0.7179 | 0.0134 | 0.424 |
| 65 | 10.84 | 0.4061 | 1.0008 | 1.9683 | 0.0208 | 0.156 |
| 66 | 10.87 | 0.5293 | 1.2989 | 2.5511 | 0.0562 | 0.117 |
| 67 | 10.90 | 0.5852 | 1.4574 | 2.8661 | 0.1440 | 0.0994 |
| 68 | 11.21 | 0.6515 | 1.5018 | 2.9168 | 0.0240 | 0.104 |
| 69 | 11.53 | 0.3735 | 0.8635 | 1.6813 | 0.0888 | 0.167 |
| 70 | 11.59 | 0.3366 | 0.7723 | 1.5026 | 0.0222 | 0.200 |
| 71 | 11.89 | 0.2263 | 0.5211 | 1.0133 | 0.0006 | 0.305 |
| 72 | 12.31 | 0.4938 | 1.0727 | 2.0597 | 0.0038 | 0.148 |
| 73 | 12.35 | 0.5545 | 1.2149 | 2.3405 | 0.0373 | 0.127 |
| 74 | 12.54 | 0.6990 | 1.5297 | 2.9435 | 0.0128 | 0.103 |
| 75 | 12.63 | 0.3444 | 0.7458 | 1.4324 | 0.0093 | 0.211 |
| 76 | 12.95 | 0.4515 | 0.9674 | 1.8516 | 0.0012 | 0.164 |
| 77 | 12.95 | 0.7018 | 1.5112 | 2.8986 | 0.0642 | 0.101 |
| 78 | 13.51 | 0.4954 | 1.0610 | 2.0327 | 0.0253 | 0.147 |
| 79 | 14.08 | 0.1479 | 0.3126 | 0.6000 | 0.0033 | 0.504 |
| 80 | 14.16 | 0.1733 | 0.3745 | 0.7202 | 0.0049 | 0.419 |
| 81 | 14.31 | 0.2032 | 0.4370 | 0.8446 | 0.0010 | 0.363 |
| 82 | 14.47 | 0.1395 | 0.3470 | 0.7066 | 0.0016 | 0.457 |
| 83 | 14.53 | 0.2293 | 0.5112 | 0.9958 | 0.0008 | 0.311 |
| 84 | 14.76 | 0.1818 | 0.4132 | 0.8130 | 0.0016 | 0.384 |
| 85 | 14.87 | 0.2390 | 0.5260 | 1.0189 | 0.0010 | 0.302 |
| 86 | 14.90 | 0.1419 | 0.3035 | 0.5879 | 0.0006 | 0.523 |
| 87 | 15.04 | 0.1094 | 0.2638 | 0.5353 | 0.0019 | 0.599 |
| 88 | 15.23 | 0.1610 | 0.3722 | 0.7393 | 0.0013 | 0.426 |
| 89 | 15.58 | 0.2362 | 0.5186 | 1.0132 | 0.0085 | 0.302 |
| 90 | 15.78 | 0.0915 | 0.2021 | 0.3976 | 0.0000 | 0.787 |
| 91 | 16.10 | 0.1379 | 0.2777 | 0.5323 | 0.0023 | 0.568 |
| 92 | 16.11 | 0.1320 | 0.2735 | 0.5272 | 0.0009 | 0.580 |
| 93 | 16.81 | 0.1401 | 0.2840 | 0.5378 | 0.0017 | 0.557 |
| 94 | 16.97 | 0.1289 | 0.2638 | 0.4997 | 0.0083 | 0.585 |
| 95 | 17.58 | 0.1506 | 0.2873 | 0.5358 | 0.0046 | 0.545 |
| 96 | 18.68 | 0.1961 | 0.3523 | 0.6470 | 0.0116 | 0.437 |
| 97 | 18.94 | 0.1281 | 0.2186 | 0.3963 | 0.0013 | 0.724 |
| 98 | 18.99 | 0.1345 | 0.2302 | 0.4181 | 0.0039 | 0.680 |
| 99 | 19.07 | 0.1639 | 0.2937 | 0.5378 | 0.0160 | 0.514 |
| 100 | 20.27 | 0.1018 | 0.1860 | 0.3428 | 0.0002 | 0.855 |
| 101 | 20.45 | 0.1145 | 0.2077 | 0.3817 | 0.0000 | 0.766 |
| 102 | 20.66 | 0.1679 | 0.2899 | 0.5248 | 0.0000 | 0.549 |
| 103 | 21.72 | 0.1269 | 0.2285 | 0.4183 | 0.0056 | 0.680 |
| 104 | 22.22 | 0.0870 | 0.1617 | 0.2981 | 0.0348 | 0.810 |
| 105 | 22.69 | 0.2269 | 0.3731 | 0.6648 | 0.0415 | 0.384 |
| 106 | 23.02 | 0.3294 | 0.4907 | 0.8482 | 0.0416 | 0.299 |
| 107 | 24.10 | 0.2064 | 0.3068 | 0.5276 | 0.0287 | 0.474 |
| 108 | 25.00 | 0.1193 | 0.1957 | 0.3454 | 0.0140 | 0.759 |

Over the whole mesh at 300 K, with the branches numbered by frequency and the means weighted by heat capacity:

| Branch | Mean THz | Heat capacity (kJ/(m³ K)) | Mean speed (km/s) | Mean width (THz) | Particle conductivity (mW/(m K)) |
| --- | --- | --- | --- | --- | --- |
| 1 | 1.47 | 31.8 | 3.339 | 0.0893 | 554.6 |
| 2 | 1.80 | 33.6 | 1.985 | 0.0718 | 204.4 |
| 3 | 2.08 | 33.5 | 1.562 | 0.0731 | 130.5 |
| 4 | 2.22 | 33.7 | 1.211 | 0.0868 | 46.1 |
| 5 | 2.39 | 33.7 | 1.071 | 0.1009 | 44.7 |
| 6 | 2.52 | 33.6 | 1.018 | 0.0993 | 24.8 |
| 7 | 2.72 | 33.5 | 1.111 | 0.1204 | 24.8 |
| 8 | 2.87 | 33.5 | 0.891 | 0.1164 | 16.5 |
| 9 | 3.06 | 33.4 | 0.697 | 0.1184 | 11.2 |
| 10 | 3.17 | 33.3 | 0.496 | 0.1270 | 4.5 |
| 11 | 3.27 | 33.3 | 0.499 | 0.1415 | 4.2 |
| 12 | 3.35 | 33.3 | 0.425 | 0.1470 | 3.2 |
| 13 | 3.43 | 33.2 | 0.449 | 0.1535 | 3.3 |
| 14 | 3.54 | 33.2 | 0.545 | 0.1623 | 4.2 |
| 15 | 3.63 | 33.1 | 0.480 | 0.1642 | 3.7 |
| 16 | 3.71 | 33.1 | 0.439 | 0.1802 | 2.6 |
| 17 | 3.79 | 33.0 | 0.478 | 0.1976 | 2.6 |
| 18 | 3.88 | 33.0 | 0.440 | 0.1972 | 2.5 |
| 19 | 3.98 | 32.9 | 0.442 | 0.2059 | 2.4 |
| 20 | 4.08 | 32.9 | 0.494 | 0.2104 | 2.6 |
| 21 | 4.20 | 32.8 | 0.512 | 0.2161 | 2.9 |
| 22 | 4.32 | 32.7 | 0.487 | 0.2377 | 2.3 |
| 23 | 4.42 | 32.7 | 0.579 | 0.2464 | 3.0 |
| 24 | 4.64 | 32.5 | 0.670 | 0.2601 | 3.9 |
| 25 | 4.97 | 32.3 | 0.676 | 0.2792 | 3.4 |
| 26 | 5.21 | 32.2 | 0.620 | 0.3390 | 2.6 |
| 27 | 5.38 | 32.0 | 0.461 | 0.3333 | 1.6 |
| 28 | 5.47 | 32.0 | 0.399 | 0.3399 | 1.2 |
| 29 | 5.58 | 31.9 | 0.487 | 0.3511 | 1.5 |
| 30 | 5.67 | 31.8 | 0.456 | 0.3583 | 1.4 |
| 31 | 5.78 | 31.7 | 0.421 | 0.3598 | 1.1 |
| 32 | 5.87 | 31.7 | 0.394 | 0.3761 | 1.0 |
| 33 | 5.96 | 31.6 | 0.375 | 0.4052 | 0.8 |
| 34 | 6.07 | 31.5 | 0.439 | 0.4257 | 1.0 |
| 35 | 6.22 | 31.4 | 0.447 | 0.5162 | 0.8 |
| 36 | 6.33 | 31.3 | 0.440 | 0.5139 | 0.8 |
| 37 | 6.47 | 31.2 | 0.418 | 0.6251 | 0.7 |
| 38 | 6.62 | 31.1 | 0.454 | 0.7385 | 0.6 |
| 39 | 6.78 | 30.9 | 0.323 | 0.6109 | 0.4 |
| 40 | 6.92 | 30.8 | 0.491 | 0.6641 | 0.9 |
| 41 | 7.05 | 30.7 | 0.446 | 0.7468 | 0.6 |
| 42 | 7.23 | 30.5 | 0.312 | 0.6130 | 0.4 |
| 43 | 7.40 | 30.4 | 0.389 | 0.8355 | 0.4 |
| 44 | 7.57 | 30.2 | 0.457 | 0.6546 | 0.7 |
| 45 | 7.72 | 30.0 | 0.448 | 0.7907 | 0.6 |
| 46 | 7.93 | 29.9 | 0.307 | 0.8992 | 0.2 |
| 47 | 8.04 | 29.7 | 0.271 | 0.7336 | 0.2 |
| 48 | 8.16 | 29.6 | 0.274 | 0.5984 | 0.3 |
| 49 | 8.25 | 29.5 | 0.224 | 0.5398 | 0.2 |
| 50 | 8.35 | 29.4 | 0.162 | 0.5337 | 0.1 |
| 51 | 8.44 | 29.3 | 0.223 | 0.5704 | 0.2 |
| 52 | 8.52 | 29.3 | 0.239 | 0.7067 | 0.2 |
| 53 | 8.62 | 29.1 | 0.236 | 0.4686 | 0.2 |
| 54 | 8.70 | 29.1 | 0.210 | 0.4467 | 0.2 |
| 55 | 8.78 | 29.0 | 0.188 | 0.4947 | 0.1 |
| 56 | 8.86 | 28.9 | 0.278 | 0.5784 | 0.3 |
| 57 | 8.96 | 28.8 | 0.257 | 0.5852 | 0.2 |
| 58 | 9.08 | 28.7 | 0.277 | 0.6096 | 0.3 |
| 59 | 9.22 | 28.5 | 0.350 | 0.7830 | 0.5 |
| 60 | 9.46 | 28.2 | 0.407 | 0.7783 | 0.4 |
| 61 | 9.67 | 28.0 | 0.452 | 0.7964 | 0.5 |
| 62 | 10.20 | 27.4 | 0.269 | 1.1064 | 0.2 |
| 63 | 10.33 | 27.3 | 0.239 | 1.3357 | 0.1 |
| 64 | 10.57 | 27.0 | 0.329 | 0.8409 | 0.3 |
| 65 | 10.73 | 26.8 | 0.225 | 1.1162 | 0.1 |
| 66 | 10.85 | 26.7 | 0.229 | 1.2230 | 0.1 |
| 67 | 11.06 | 26.4 | 0.753 | 1.5534 | 0.7 |
| 68 | 11.38 | 26.0 | 0.577 | 1.1562 | 0.6 |
| 69 | 11.53 | 25.9 | 0.308 | 0.9922 | 0.2 |
| 70 | 11.70 | 25.7 | 0.339 | 1.2635 | 0.2 |
| 71 | 11.94 | 25.4 | 0.201 | 0.6338 | 0.1 |
| 72 | 12.18 | 25.1 | 0.453 | 1.4054 | 0.2 |
| 73 | 12.33 | 24.9 | 0.332 | 1.4923 | 0.1 |
| 74 | 12.48 | 24.7 | 0.294 | 1.1019 | 0.1 |
| 75 | 12.62 | 24.5 | 0.338 | 1.0390 | 0.2 |
| 76 | 12.76 | 24.3 | 0.429 | 0.8402 | 0.5 |
| 77 | 13.04 | 24.0 | 0.458 | 1.2675 | 0.3 |
| 78 | 13.26 | 23.7 | 0.532 | 1.2277 | 0.4 |
| 79 | 14.25 | 22.5 | 0.369 | 0.3626 | 0.6 |
| 80 | 14.34 | 22.4 | 0.337 | 0.3432 | 0.5 |
| 81 | 14.47 | 22.2 | 0.436 | 0.4103 | 0.7 |
| 82 | 14.56 | 22.1 | 0.340 | 0.3840 | 0.4 |
| 83 | 14.64 | 22.0 | 0.314 | 0.4051 | 0.4 |
| 84 | 14.80 | 21.8 | 0.466 | 0.4475 | 0.7 |
| 85 | 14.96 | 21.6 | 0.357 | 0.3829 | 0.5 |
| 86 | 15.09 | 21.4 | 0.488 | 0.4024 | 0.8 |
| 87 | 15.24 | 21.2 | 0.484 | 0.3830 | 0.8 |
| 88 | 15.41 | 21.0 | 0.480 | 0.3930 | 0.8 |
| 89 | 15.60 | 20.8 | 0.478 | 0.4420 | 0.7 |
| 90 | 15.95 | 20.3 | 0.323 | 0.2838 | 0.5 |
| 91 | 16.12 | 20.1 | 0.344 | 0.3412 | 0.5 |
| 92 | 16.28 | 19.9 | 0.329 | 0.3047 | 0.4 |
| 93 | 17.18 | 18.8 | 1.297 | 0.2869 | 7.2 |
| 94 | 17.70 | 18.2 | 1.467 | 0.3039 | 8.8 |
| 95 | 18.30 | 17.5 | 1.541 | 0.3365 | 11.6 |
| 96 | 18.61 | 17.1 | 0.679 | 0.3119 | 1.8 |
| 97 | 18.82 | 16.8 | 0.426 | 0.2519 | 1.0 |
| 98 | 18.96 | 16.7 | 0.588 | 0.2510 | 2.0 |
| 99 | 19.26 | 16.3 | 1.128 | 0.3098 | 7.2 |
| 100 | 19.82 | 15.7 | 1.224 | 0.2912 | 5.5 |
| 101 | 20.28 | 15.1 | 0.162 | 0.2039 | 0.4 |
| 102 | 20.51 | 14.9 | 0.109 | 0.1586 | 0.1 |
| 103 | 22.21 | 13.0 | 1.138 | 0.3099 | 4.5 |
| 104 | 22.56 | 12.7 | 0.888 | 0.3608 | 2.6 |
| 105 | 23.05 | 12.2 | 1.447 | 0.3720 | 6.5 |
| 106 | 23.45 | 11.8 | 1.658 | 0.3567 | 6.3 |
| 107 | 24.00 | 11.3 | 1.447 | 0.3586 | 4.4 |
| 108 | 24.49 | 10.8 | 1.445 | 0.3113 | 4.8 |

The heat capacity comes to 2.89 MJ/(m³ K), and the last column to 1.22 W/(m K). The mean mode moves at 0.56 km/s and has a width of 0.50 THz, against a mean spacing between branches of 25.03/108 = 0.23 THz. Weighted by the particle conductivity, the median speed is 3.57 km/s, the median lifetime 2.5 ps and the median mean free path 11 nm.

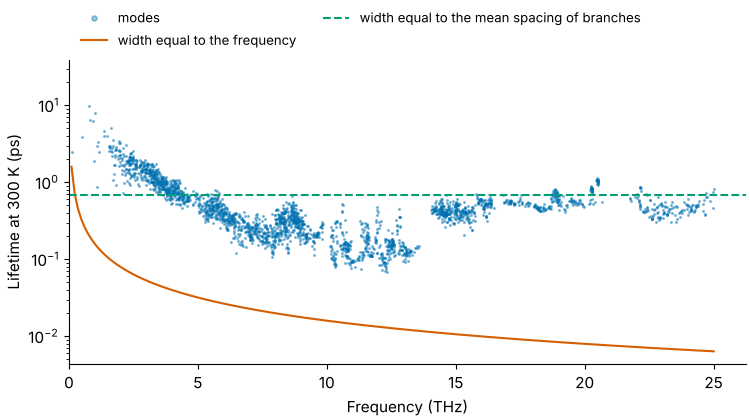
The lifetimes at 300 K of 2,500 modes of S51, picked at random from the mesh's distinct wave vectors. Modes below the dashed line overlap their neighbours, as do some above it where branches crowd. Below the solid line a mode would hardly oscillate, and none of those drawn lies there.

#### The conductivity

Conductivities are in W/(m K). x, y and z are the Cartesian axes in which the conventional cell's unit vectors are a = (1.000, 0.000, 0.000), b = (0.000, 1.000, 0.000), c = (−0.005, 0.000, 1.000).

| T (K) | xx | yy | zz | yz | xz | xy | Mean as particles | Mean between branches | Mean in total | Width ÷ frequency, capped at 100%, mean by heat capacity |
| --- | --- | --- | --- | --- | --- | --- | --- | --- | --- | --- |
| 50 | 11.139 | 12.391 | 37.876 | 0.000 | 10.138 | 0.000 | 20.413 | 0.055 | 20.469 | 0.4% |
| 100 | 3.481 | 3.780 | 9.077 | 0.000 | 2.186 | 0.000 | 5.195 | 0.251 | 5.446 | 1.6% |
| 150 | 2.193 | 2.339 | 5.008 | 0.000 | 1.097 | 0.000 | 2.761 | 0.419 | 3.180 | 2.9% |
| 200 | 1.777 | 1.866 | 3.670 | 0.000 | 0.726 | 0.000 | 1.901 | 0.536 | 2.437 | 4.0% |
| 300 | 1.489 | 1.524 | 2.677 | 0.000 | 0.436 | 0.000 | 1.220 | 0.677 | 1.897 | 6.1% |
| 400 | 1.366 | 1.386 | 2.264 | 0.000 | 0.313 | 0.000 | 0.918 | 0.754 | 1.672 | 8.0% |
| 500 | 1.288 | 1.309 | 2.028 | 0.000 | 0.245 | 0.000 | 0.741 | 0.801 | 1.542 | 9.9% |
| 600 | 1.232 | 1.259 | 1.871 | 0.000 | 0.202 | 0.000 | 0.622 | 0.832 | 1.454 | 11.8% |
| 750 | 1.172 | 1.210 | 1.714 | 0.000 | 0.161 | 0.000 | 0.502 | 0.863 | 1.365 | 14.7% |
| 900 | 1.131 | 1.179 | 1.607 | 0.000 | 0.134 | 0.000 | 0.420 | 0.885 | 1.306 | 17.5% |

At 300 K the principal values are 1.35, 1.52 and 2.82, and the terms between branches give 36% of the mean. From 300 to 600 K the mean goes as T to the power −0.38, where particles with a classical heat capacity would give −1. The value at 50 K hangs on few modes, and is the least sure.

With the heat capacity C, the mean conductivity gives the diffusivity κ/C, which sets how fast a change of temperature spreads, and the effusivity √(κC), which sets how much heat a surface takes up.

| T (K) | κ (W/(m K)) | C (MJ/(m³ K)) | Diffusivity (mm²/s) | Effusivity (W √s/(m² K)) |
| --- | --- | --- | --- | --- |
| 100 | 5.45 | 1.26 | 4.33 | 2620 |
| 300 | 1.90 | 2.89 | 0.656 | 2340 |
| 600 | 1.45 | 3.43 | 0.424 | 2230 |

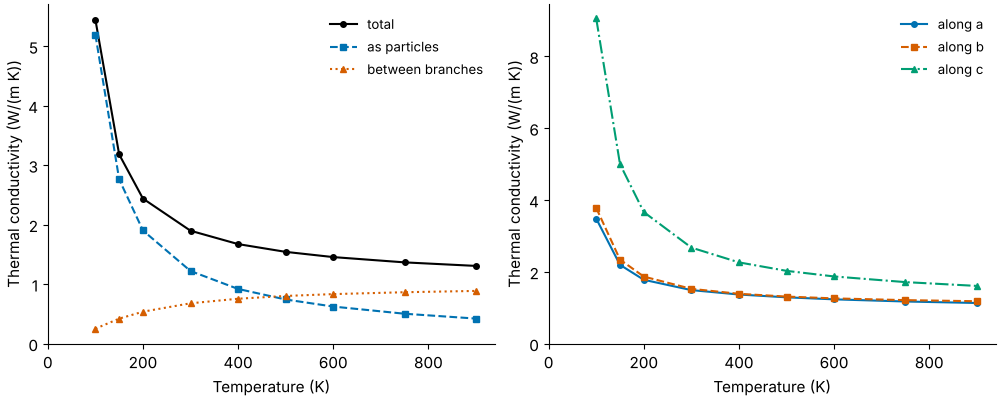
The lattice's thermal conductivity of S51, from the first run (on a mesh, with Lorentzian lines), as the mean over directions with its two parts (left), and in total along the conventional cell's axes (right).

#### Which phonons carry it

| Frequency (THz) | Particle conductivity at 300 K (mW/(m K)) |
| --- | --- |
| 0.00 to 1.25 | 556.7 |
| 1.25 to 2.50 | 435.6 |
| 2.50 to 3.75 | 91.2 |
| 3.75 to 5.00 | 24.3 |
| 5.00 to 6.26 | 13.9 |
| 6.26 to 7.51 | 5.2 |
| 7.51 to 8.76 | 3.0 |
| 8.76 to 10.01 | 2.3 |
| 10.01 to 11.26 | 1.4 |
| 11.26 to 12.51 | 1.5 |
| 12.51 to 13.76 | 1.4 |
| 13.76 to 15.01 | 3.9 |
| 15.01 to 16.26 | 4.3 |
| 16.26 to 17.51 | 9.1 |
| 17.51 to 18.77 | 20.5 |
| 18.77 to 20.02 | 14.4 |
| 20.02 to 21.27 | 1.9 |
| 21.27 to 22.52 | 4.9 |
| 22.52 to 23.77 | 15.0 |
| 23.77 to 25.02 | 9.2 |

| Mean free path up to (nm) | Share of the particle conductivity |
| --- | --- |
| 0.12 | 0.6% |
| 0.24 | 1.8% |
| 0.48 | 4.2% |
| 0.96 | 9.1% |
| 1.9 | 16.6% |
| 3.9 | 25.4% |
| 7.7 | 41.2% |
| 15 | 57.4% |
| 31 | 75.0% |
| 62 | 75.0% |

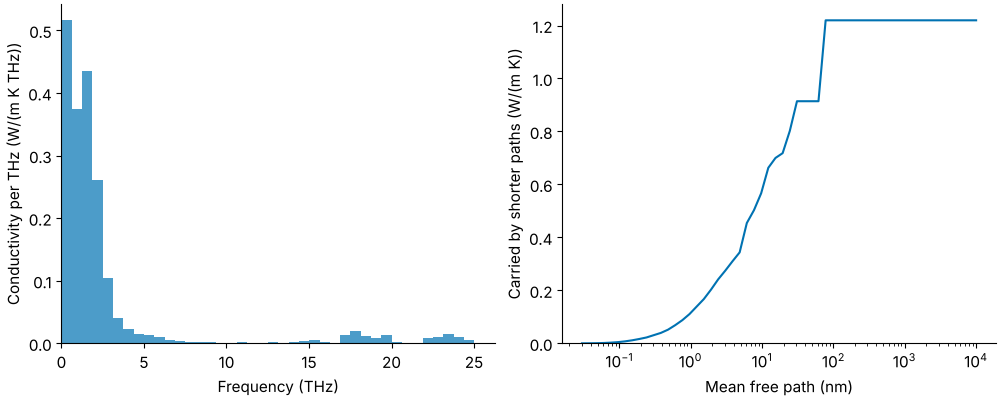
Which phonons of S51 carry the particle part of the conductivity at 300 K, by frequency (left) and accumulated over mean free path (right). Half of it comes from under 1.4 THz, and half from paths shorter than 11 nm.

Walls a distance L apart add a rate of about v/L to each mode. This is the mean conductivity with them, taking the terms between branches as unchanged, beside that of an isotopically pure crystal.

| T (K) | Large crystal | L = 10 nm | L = 30 nm | L = 100 nm | L = 1,000 nm | No isotopes |
| --- | --- | --- | --- | --- | --- | --- |
| 100 | 5.45 | 1.26 | 2.06 | 3.14 | 4.86 | 5.45 |
| 300 | 1.90 | 1.27 | 1.50 | 1.70 | 1.87 | 1.90 |
| 600 | 1.45 | 1.23 | 1.33 | 1.40 | 1.45 | 1.46 |

#### Convergence

At 300 K, as means over directions in W/(m K):

| Run | Wave vectors | Range of the constants (Å) | As particles | Between branches | Total |
| --- | --- | --- | --- | --- | --- |
| Main | 128 | 5.13 | 1.220 | 0.677 | 1.897 |
| Coarser mesh | 54 | 5.13 | 0.934 | 0.666 | 1.599 |
| Coarser mesh and shorter range | 54 | 4.20 | 0.841 | 0.669 | 1.510 |

The runs' differences give an error bar on the mean at 300 K. Where the finer mesh gives more, what a mesh misses is taken to go as its spacing.

| Source | Arithmetic | Change (W/(m K)) |
| --- | --- | --- |
| Mesh, carried on to an endless one | (1.897 − 1.599)/(∛(128/54) − 1) | 0.894 |
| Range of the constants | 1.510 − 1.599 | −0.089 |

The root of the sum of their squares is 0.898 W/(m K).

A finite mesh misses the longest sound waves, and relaxation times treat collisions that keep the crystal momentum as if they resisted the flow. Both tend to make the value too low, and leaving out four-phonon scattering and defects makes it too high.

### The polymorph's values

At 300 K the mean is 1.9 ± 0.9 W/(m K). That bar is the mean's alone, and covers the mesh and the range of the third-order constants, but those constants weren't tested against DFT for S51. It doesn't cover the harmonic supercell's size, four-phonon scattering, the shift of frequencies with temperature or defects, which may matter more.

At 300 K S51 conducts 1.49, 1.52 and 2.67 W/(m K) along its conventional axes a, b and c. Half of its particle part comes from mean free paths under 11 nm, and grains of 30 nm would bring the mean down to 1.50 W/(m K).

In S51 a coarser mesh changes the value at 300 K by −16%, so it isn't converged to better than that. In S51 a single mode and its images carry 25% of the particle part, which a finer mesh may change. With the force constants interpolated between the supercell's own wave vectors, S51 has imaginary modes down to 0.96i THz, which are left out of any sum that meets them. At q = (1/2, 0, 0) in the conventional cell's reciprocal axes, interpolation gives 0.96i THz, and a supercell that holds that wave vector gives 1.98 THz. So that mode is an artefact of the interpolation. False softness tends to overstate the atoms' thermal motion, and makes other values that hang on the lowest modes less sure. In S51 41% of the rms force at 600 K isn't harmonic, so its values at that temperature and above are rough. For Li in S51 48% of the rms force isn't harmonic at 300 K, so that element's motion is rough from there. No separate long-range electric term is added to the phonons, so the splitting of longitudinal from transverse optical modes is missing at Γ and rough near it. The values are for a perfect crystal, and assume that the phase survives at each temperature.

The mesh misses the longest sound waves, which its part of the bar doesn't cover. In other structures that left the conductivity too low as a rule, most of all when cold. The Lorentzian lines also overstate the terms between branches, by up to 2% of the mean at 300 K in a rough test with damped oscillators, and by more when hot.

